# Simulated properties of K3CrB2O6, polymorph S2 (part 2 of 2)

The nominal charges in K3CrB2O6 are K +1, Cr +3, B +3 and O -2. A structure search gave the polymorphs and their orderings their names. “The learned potential” is the interatomic potential of that search. PET-MAD and PET-OMat are open learned potentials, and are named wherever they're used. These logs supplement a report on the compound, whose other calculations supply the inputs that aren't derived here.

S1, an ordered state of polymorph S2, as relaxed in r²SCAN+rVV10 with no U, in fractional coordinates:
Cc; a 6.087, b 17.158, c 6.711, α 90.0, β 114.7, γ 90.0
K 4a 0.213 0.180 0.487
K 4a 0.570 0.035 0.559
K 4a 0.688 0.143 0.151
Cr 4a 0.070 0.129 0.883
B 4a 0.620 0.483 0.614
B 4a 0.215 0.257 0.035
O 4a 0.298 0.074 0.152
O 4a 0.894 0.042 0.964
O 4a 0.176 0.055 0.705
O 4a 0.539 0.285 0.569
O 4a 0.795 0.283 0.396
O 4a 0.291 0.330 0.113
K has 6 or 7 O at 2.57–3.02 Å (uncounted ones from 3.11); Cr has 6 O at 1.99–2.03 Å; B has 3 O at 1.36–1.40 Å.
By those neighbours, the K polyhedra share corners, edges and faces with one another and form a three-dimensional network; no two Cr share an anion; no two B share an anion. All the bonds between cations and anions together form a three-dimensional network.

A calculation below may use another cell or other axes, or relax the structure again.

## Optical transitions of the defects in polymorph S2 of K₃CrB₂O₆

Light moves an electron faster than the atoms can follow. So a defect absorbs at its level's distance from a band plus the energy by which its new charge then relaxes, and emits at that distance less the relaxation of its old one. Each of those relaxation energies needs one charge calculated with the atoms where the other charge had left them.

The supercell of 72 atoms, the settings of VASP's r²SCAN+rVV10+U, the formation energy and the crystal's chemical potentials are those of the native point defects. There the perfect cell's energy was −650.2190 eV, and the band edges gave E_v = −0.191 eV and a gap of 4.23 eV.

In such a cell the atoms screen the old charge q′, and only the electrons screen the new one, q. A unit charge's images cost 0.7745 eV with the electronic permittivity (the mean over directions of the one that DFT gave for the dielectric response, with principal values of 2.73, 2.73 and 2.73) and 0.3020 eV with the static one, so the relaxed atoms hold a charge p = −q′(1 − 0.3020/0.7745). After Gake, Kumagai, Freysoldt and Oba, the correction is then the old charge's own, less 0.7745(q′ + p)², plus 0.7745(q + p)², less (q + p)C + (q − q′)C′. C is the constant by which the sudden change of potential at the far atoms differs from a point charge's, and C′ is the old charge's such constant, from its table. That point charge is put on the atom with the largest share of the orbital, if that is over a quarter, and otherwise on the defect. A transition's error bar has those two constants' scatter and the two states' change with k. Levels in the gap were taken with common defects first. The list needn't be complete, and some of its defects may be rare.

### The O vacancy (+2/+1)

Among the native defects, the two relaxed states gave these values.

| State | E_defect − E_perfect (eV) | Far atoms' constant (V) | E_corr (eV) | E_f against the pure elements, at E_F = 0 (eV) |
|---|---|---|---|---|
| O vacancy at +2 | 8.548 | 0.016 | 1.176 | 3.67 |
| O vacancy at +1 | 10.004 | 0.020 | 0.282 | 4.42 |

At charge +2, with the atoms of charge +1, VASP ended with these iterations and levels, in eV.

```
       N       E                     dE             d eps       ncg     rms          rms(c)
...
DAV:  13    -0.640646642874E+03   -0.13198E-01   -0.11777E-01  1512   0.123E+00    0.109E+00
DAV:  14    -0.640652272327E+03   -0.56295E-02   -0.31563E-02  1616   0.640E-01    0.611E-01
DAV:  15    -0.640653491577E+03   -0.12193E-02   -0.12640E-02  1584   0.444E-01    0.436E-01
DAV:  16    -0.640654172238E+03   -0.68066E-03   -0.54852E-03  1488   0.227E-01    0.326E-01
DAV:  17    -0.640654321503E+03   -0.14926E-03   -0.88731E-04  1064   0.153E-01    0.197E-01
DAV:  18    -0.640654401275E+03   -0.79772E-04   -0.10858E-03  1104   0.126E-01
   1 F= -.64065440E+03 E0= -.64065427E+03  d E =-.255882E-03  mag=    18.0000

  free  energy   TOTEN  =      -640.65440127 eV
  energy  without entropy=     -640.65414539  energy(sigma->0) =     -640.65427333

 spin component 1
 k-point     1 :       0.2300   -0.2300    0.2920
  band No.  band energies     occupation
    231      -0.2621      1.00000
    232      -0.2361      1.00000
    233      -0.1099      1.00000
    234       0.0177      1.00000
    235       0.0891      1.00000
    236       0.1177      0.99704
    237       0.1956      0.00296
    238       2.3400      0.00000
    239       2.6723      0.00000
    240       3.6246      0.00000
    241       4.0060      0.00000
    242       4.1322      0.00000
 spin component 2
 k-point     1 :       0.2300   -0.2300    0.2920
  band No.  band energies     occupation
    213      -0.9420      1.00000
    214      -0.8872      1.00000
    215      -0.7636      1.00000
    216      -0.7085      1.00000
    217      -0.6882      1.00000
    218      -0.5899      1.00000
    219       1.0269      0.00000
    220       3.0658      0.00000
    221       3.4309      0.00000
    222       3.5610      0.00000
    223       3.7058      0.00000
    224       4.2580      0.00000
```

This single point took 2 min of wall time on 16 CPU cores. Its potentials at the atoms were these, and are compared with those of the old charge's relaxed cell. Its atoms are B 1 to 12, O 13 to 47, K 48 to 65 and Cr 66 to 71.

```
       1 -33.5318       2 -32.8280       3 -32.9065       4 -33.5501       5 -33.1124
       6 -32.7832       7 -32.7055       8 -32.7366       9 -32.8016      10 -36.0762
      11 -33.7552      12 -32.8912      13 -77.2130      14 -80.7794      15 -77.2052
      16 -77.2539      17 -77.6698      18 -77.5777      19 -77.8621      20 -77.3444
      21 -77.5110      22 -78.3908      23 -77.1890      24 -77.2291      25 -77.1467
      26 -77.3203      27 -78.7465      28 -80.4187      29 -77.3075      30 -77.5917
      31 -77.1255      32 -77.7787      33 -77.1487      34 -77.1754      35 -78.5163
      36 -77.0985      37 -77.1908      38 -77.3737      39 -77.2050      40 -77.6841
      41 -77.1823      42 -77.2957      43 -77.2163      44 -77.7260      45 -77.3583
      46 -77.2532      47 -78.4874      48 -15.0343      49 -15.3474      50 -15.2312
      51 -15.3605      52 -15.2057      53 -15.3926      54 -15.3258      55 -15.0727
      56 -15.5094      57 -15.6746      58 -15.2073      59 -15.5271      60 -15.2421
      61 -15.6676      62 -14.9716      63 -16.1097      64 -15.0567      65 -15.4675
      66-159.9711      67-160.5996      68-161.9274      69-159.9953      70-160.0177
      71-160.2171
```

Here p = −0.610, and C = 0.074 V with a scatter of 0.071 V, so the correction is 0.282 − 0.7745 × (0.390)² + 0.7745 × (1.390)² − (1.390)(0.074) − (+1)(0.020) = +1.539 eV. Charge +2 then relaxes by (−640.6543 + (1.539)) − (−641.6709 + (1.176)) = 1.38 eV.

At charge +1, with the atoms of charge +2, VASP ended with these iterations and levels, in eV.

```
       N       E                     dE             d eps       ncg     rms          rms(c)
...
DAV:  13    -0.639313505884E+03   -0.37701E-02   -0.16058E-01  1576   0.185E+00    0.946E-01
DAV:  14    -0.639328426390E+03   -0.14921E-01   -0.31461E-02  1592   0.489E-01    0.623E-01
DAV:  15    -0.639333855072E+03   -0.54287E-02   -0.10649E-02  1424   0.355E-01    0.246E-01
DAV:  16    -0.639334767710E+03   -0.91264E-03   -0.38049E-03  1656   0.250E-01    0.170E-01
DAV:  17    -0.639334910663E+03   -0.14295E-03   -0.62126E-04   864   0.998E-02    0.933E-02
DAV:  18    -0.639334879477E+03    0.31186E-04   -0.30506E-04   712   0.802E-02
   1 F= -.63933488E+03 E0= -.63933488E+03  d E =-.495657E-12  mag=    19.0000

  free  energy   TOTEN  =      -639.33487948 eV
  energy  without entropy=     -639.33487948  energy(sigma->0) =     -639.33487948

 spin component 1
 k-point     1 :       0.2300   -0.2300    0.2920
  band No.  band energies     occupation
    232      -0.2521      1.00000
    233      -0.2092      1.00000
    234       0.4951      1.00000
    235       1.1393      1.00000
    236       1.4578      1.00000
    237       2.7056      1.00000
    238       3.6794      0.00000
    239       3.9537      0.00000
    240       4.0054      0.00000
    241       4.0175      0.00000
    242       4.0580      0.00000
    243       4.0817      0.00000
 spin component 2
 k-point     1 :       0.2300   -0.2300    0.2920
  band No.  band energies     occupation
    213      -1.0878      1.00000
    214      -1.0632      1.00000
    215      -1.0130      1.00000
    216      -0.9966      1.00000
    217      -0.9428      1.00000
    218      -0.8344      1.00000
    219       4.0395      0.00000
    220       4.5883      0.00000
    221       4.8025      0.00000
    222       4.8211      0.00000
    223       4.8449      0.00000
    224       4.8746      0.00000
```

This single point took 55 s of wall time on 16 CPU cores. Its potentials at the atoms were these, and are compared with those of the old charge's relaxed cell. Its atoms are B 1 to 12, O 13 to 47, K 48 to 65 and Cr 66 to 71.

```
       1 -32.9856       2 -33.1602       3 -33.1736       4 -33.0586       5 -33.3494
       6 -33.1917       7 -33.1104       8 -33.1352       9 -33.1639      10 -34.8356
      11 -32.8514      12 -33.0573      13 -77.4837      14 -79.4429      15 -77.5677
      16 -77.5730      17 -77.8542      18 -77.4582      19 -77.7343      20 -77.4934
      21 -77.6377      22 -77.2989      23 -77.5240      24 -77.5175      25 -77.5573
      26 -77.5951      27 -77.3048      28 -79.6129      29 -77.6032      30 -77.7077
      31 -77.4585      32 -77.6139      33 -77.5270      34 -77.5929      35 -77.1527
      36 -77.5013      37 -77.6349      38 -77.7036      39 -77.5806      40 -77.5153
      41 -77.5239      42 -77.3957      43 -77.5776      44 -77.4513      45 -77.5128
      46 -77.6108      47 -77.0512      48 -15.2079      49 -15.2939      50 -15.5392
      51 -15.5731      52 -15.2679      53 -15.7784      54 -15.3054      55 -15.3852
      56 -15.2863      57 -15.7241      58 -15.3292      59 -15.5663      60 -15.2110
      61 -15.6380      62 -15.2862      63 -15.8259      64 -15.3650      65 -15.7541
      66-160.3105      67-160.3817      68-158.0562      69-160.3060      70-160.3698
      71-160.2354
```

Here p = −1.220, and C = −0.031 V with a scatter of 0.061 V, so the correction is 1.176 − 0.7745 × (0.780)² + 0.7745 × (−0.220)² − (−0.220)(−0.031) − (−1)(0.016) = +0.752 eV. Charge +1 then relaxes by (−639.3349 + (0.752)) − (−640.2155 + (0.282)) = 1.35 eV.

The level is the difference of the two formation energies, 4.42 − (3.67) = 0.75 eV above the valence band. Between the two relaxed structures the atoms move by ΔQ = √(Σ m Δr²) = 2.49 amu^½ Å, and the furthest by 0.23 Å. ΔQ counts only the supercell's atoms, so the frequency takes the relaxation energies E′ before any correction, 1.017 eV at charge +2 and 0.881 eV at +1. Taking that one coordinate as harmonic, ħω = ħ√(2E′)/ΔQ is then 37.1 and 34.5 meV. The Huang–Rhys factors, the corrected energies over those, are 37.2 and 39.1. An emission band's width is √(8 ln 2) S_g ħω_g √(coth(ħω_e/2kT)/S_e), where g is the state that it ends in and e the one that it starts from.

| The carrier comes from or goes to the | Zero-phonon line (eV) | Absorption (eV) | Emission (eV) | Width at 300 K (eV) |
|---|---|---|---|---|
| conduction band | 4.23 − 0.75 = 3.48 | 3.48 + 1.38 = 4.86 ± 0.13 | 3.48 − 1.35 = 2.13 ± 0.16 | 0.66 |
| valence band | 0.75 | 0.75 + 1.35 = 2.10 ± 0.16 | 0.75 − 1.38 = −0.63 ± 0.13 (so no light) |  |

### The O vacancy (+1/0)

Among the native defects, the two relaxed states gave these values.

| State | E_defect − E_perfect (eV) | Far atoms' constant (V) | E_corr (eV) | E_f against the pure elements, at E_F = 0 (eV) |
|---|---|---|---|---|
| O vacancy at +1 | 10.004 | 0.020 | 0.282 | 4.42 |
| O vacancy at 0 | 11.811 | 0.000 | 0.000 | 6.14 |

At charge +1, with the atoms of charge 0, VASP ended with these iterations and levels, in eV.

```
       N       E                     dE             d eps       ncg     rms          rms(c)
...
DAV:  12    -0.639223389203E+03    0.17201E-01   -0.50992E-01  1336   0.204E+00    0.199E+00
DAV:  13    -0.639243187019E+03   -0.19798E-01   -0.78650E-02  1608   0.114E+00    0.123E+00
DAV:  14    -0.639256405741E+03   -0.13219E-01   -0.30061E-02  1448   0.645E-01    0.462E-01
DAV:  15    -0.639258017796E+03   -0.16121E-02   -0.84218E-03  1592   0.314E-01    0.323E-01
DAV:  16    -0.639258168600E+03   -0.15080E-03   -0.20432E-03  1432   0.163E-01    0.190E-01
DAV:  17    -0.639258227837E+03   -0.59236E-04   -0.88546E-04  1032   0.145E-01
   1 F= -.63925823E+03 E0= -.63925823E+03  d E =-.358892E-33  mag=    19.0001

  free  energy   TOTEN  =      -639.25822784 eV
  energy  without entropy=     -639.25822784  energy(sigma->0) =     -639.25822784

 spin component 1
 k-point     1 :       0.2300   -0.2300    0.2920
  band No.  band energies     occupation
    232      -0.3796      1.00000
    233      -0.3332      1.00000
    234      -0.1882      1.00000
    235      -0.0720      1.00000
    236      -0.0594      1.00000
    237      -0.0228      1.00000
    238       2.0938      0.00000
    239       3.1601      0.00000
    240       3.6322      0.00000
    241       4.0147      0.00000
    242       4.1629      0.00000
    243       4.2424      0.00000
 spin component 2
 k-point     1 :       0.2300   -0.2300    0.2920
  band No.  band energies     occupation
    213      -1.0307      1.00000
    214      -0.9662      1.00000
    215      -0.8663      1.00000
    216      -0.8342      1.00000
    217      -0.7981      1.00000
    218      -0.7107      1.00000
    219       0.6749      0.00000
    220       3.4892      0.00000
    221       3.8044      0.00000
    222       4.2400      0.00000
    223       4.3032      0.00000
    224       4.6655      0.00000
```

This single point took 2 min of wall time on 16 CPU cores. Its potentials at the atoms were these, and are compared with those of the old charge's relaxed cell. Its atoms are B 1 to 12, O 13 to 47, K 48 to 65 and Cr 66 to 71.

```
       1 -33.3536       2 -32.9220       3 -33.0082       4 -33.1710       5 -33.1558
       6 -32.9396       7 -32.8621       8 -32.9510       9 -32.9456      10 -34.8979
      11 -33.4773      12 -33.0452      13 -77.2712      14 -79.5695      15 -77.3452
      16 -77.3299      17 -77.6345      18 -77.5318      19 -77.5685      20 -77.4682
      21 -77.5600      22 -77.6382      23 -77.2973      24 -77.2994      25 -77.2976
      26 -77.4012      27 -78.1977      28 -79.2822      29 -77.4357      30 -77.5809
      31 -77.3221      32 -77.5907      33 -77.2933      34 -77.3491      35 -77.9995
      36 -77.2454      37 -77.3859      38 -77.5143      39 -77.3005      40 -77.6043
      41 -77.3144      42 -77.4616      43 -77.4269      44 -77.6300      45 -77.4572
      46 -77.3869      47 -78.1482      48 -15.0949      49 -15.3526      50 -15.3049
      51 -15.5095      52 -15.3767      53 -15.4626      54 -15.2266      55 -15.1275
      56 -15.6994      57 -15.8600      58 -15.2637      59 -15.6826      60 -15.4634
      61 -15.8305      62 -15.0736      63 -16.1088      64 -15.1380      65 -15.6380
      66-160.0598      67-160.4820      68-161.2048      69-160.0762      70-160.1081
      71-160.2322
```

Here p = 0.000, and C = 0.048 V with a scatter of 0.084 V, so the correction is 0.000 − 0.7745 × (0.000)² + 0.7745 × (1.000)² − (1.000)(0.048) − (+1)(0.000) = +0.727 eV. Charge +1 then relaxes by (−639.2582 + (0.727)) − (−640.2155 + (0.282)) = 1.40 eV.

At charge 0, with the atoms of charge +1, VASP ended with these iterations and levels, in eV.

```
       N       E                     dE             d eps       ncg     rms          rms(c)
...
DAV:  12    -0.637332775939E+03   -0.35302E-02   -0.38465E-01  1368   0.174E+00    0.210E+00
DAV:  13    -0.637359084602E+03   -0.26309E-01   -0.11023E-01  1712   0.117E+00    0.800E-01
DAV:  14    -0.637365975489E+03   -0.68909E-02   -0.15148E-02  1712   0.419E-01    0.436E-01
DAV:  15    -0.637368240852E+03   -0.22654E-02   -0.43309E-03  1360   0.210E-01    0.243E-01
DAV:  16    -0.637369111069E+03   -0.87022E-03   -0.36146E-03  1304   0.162E-01    0.123E-01
DAV:  17    -0.637369249140E+03   -0.13807E-03   -0.27005E-04   704   0.791E-02
   1 F= -.63736925E+03 E0= -.63736925E+03  d E =-.113154E-59  mag=    18.0000

  free  energy   TOTEN  =      -637.36924914 eV
  energy  without entropy=     -637.36924914  energy(sigma->0) =     -637.36924914

 spin component 1
 k-point     1 :       0.2300   -0.2300    0.2920
  band No.  band energies     occupation
    232      -0.3197      1.00000
    233      -0.2570      1.00000
    234       0.5899      1.00000
    235       1.1253      1.00000
    236       1.2743      1.00000
    237       2.3935      1.00000
    238       3.9041      0.00000
    239       3.9350      0.00000
    240       3.9467      0.00000
    241       3.9806      0.00000
    242       4.0094      0.00000
    243       4.0526      0.00000
 spin component 2
 k-point     1 :       0.2300   -0.2300    0.2920
  band No.  band energies     occupation
    214      -1.1328      1.00000
    215      -1.0695      1.00000
    216      -1.0469      1.00000
    217      -0.9379      1.00000
    218      -0.8076      1.00000
    219       3.0258      1.00000
    220       4.6730      0.00000
    221       4.7041      0.00000
    222       4.7577      0.00000
    223       4.8014      0.00000
    224       4.8697      0.00000
    225       4.8924      0.00000
```

This single point took 3 min of wall time on 16 CPU cores. Its potentials at the atoms were these, and are compared with those of the old charge's relaxed cell. Its atoms are B 1 to 12, O 13 to 47, K 48 to 65 and Cr 66 to 71.

```
       1 -33.0277       2 -33.3629       3 -33.2817       4 -32.9577       5 -33.2640
       6 -33.2721       7 -33.2562       8 -33.2913       9 -33.3045      10 -33.2336
      11 -32.8405      12 -33.2066      13 -77.7038      14 -78.3589      15 -77.6680
      16 -77.6614      17 -77.6825      18 -77.5218      19 -77.5746      20 -77.6315
      21 -77.6591      22 -77.0723      23 -77.6852      24 -77.6615      25 -77.6067
      26 -77.7596      27 -77.2354      28 -78.3701      29 -77.7071      30 -77.6194
      31 -77.6363      32 -77.5383      33 -77.6476      34 -77.6897      35 -77.1355
      36 -77.6000      37 -77.6662      38 -77.6277      39 -77.7464      40 -77.5960
      41 -77.6727      42 -77.5457      43 -77.7070      44 -77.4449      45 -77.6191
      46 -77.6990      47 -76.9957      48 -15.4436      49 -15.3210      50 -15.4357
      51 -15.7570      52 -15.3818      53 -15.8666      54 -15.4102      55 -15.4635
      56 -15.2464      57 -15.7144      58 -15.4532      59 -15.7474      60 -15.1317
      61 -15.3323      62 -15.4145      63 -15.7885      64 -15.4914      65 -15.8636
      66-160.3825      67-160.2103      68-157.8122      69-160.4486      70-160.4709
      71-160.2966
```

Here p = −0.610, and C = −0.045 V with a scatter of 0.074 V, so the correction is 0.282 − 0.7745 × (0.390)² + 0.7745 × (−0.610)² − (−0.610)(−0.045) − (−1)(0.020) = +0.445 eV. Charge 0 then relaxes by (−637.3692 + (0.445)) − (−638.4078 + (0.000)) = 1.48 eV.

The level is the difference of the two formation energies, 6.14 − (4.42) = 1.72 eV above the valence band. Between the two relaxed structures the atoms move by ΔQ = √(Σ m Δr²) = 2.36 amu^½ Å, and the furthest by 0.32 Å. ΔQ counts only the supercell's atoms, so the frequency takes the relaxation energies E′ before any correction, 0.957 eV at charge +1 and 1.039 eV at 0. Taking that one coordinate as harmonic, ħω = ħ√(2E′)/ΔQ is then 37.9 and 39.4 meV. The Huang–Rhys factors, the corrected energies over those, are 37.0 and 37.6. An emission band's width is √(8 ln 2) S_g ħω_g √(coth(ħω_e/2kT)/S_e), where g is the state that it ends in and e the one that it starts from.

| The carrier comes from or goes to the | Zero-phonon line (eV) | Absorption (eV) | Emission (eV) | Width at 300 K (eV) |
|---|---|---|---|---|
| conduction band | 4.23 − 1.72 = 2.51 | 2.51 + 1.40 = 3.92 ± 0.09 | 2.51 − 1.48 = 1.03 ± 0.09 | 0.73 |
| valence band | 1.72 | 1.72 + 1.48 = 3.20 ± 0.09 | 1.72 − 1.40 = 0.31 ± 0.09 | 0.67 |

### The K vacancy (0/−1)

Among the native defects, the two relaxed states gave these values.

| State | E_defect − E_perfect (eV) | Far atoms' constant (V) | E_corr (eV) | E_f against the pure elements, at E_F = 0 (eV) |
|---|---|---|---|---|
| K vacancy at 0 | 9.079 | 0.000 | 0.000 | 3.37 |
| K vacancy at −1 | 9.078 | 0.010 | 0.312 | 3.87 |

At charge 0, with the atoms of charge −1, VASP ended with these iterations and levels, in eV.

```
       N       E                     dE             d eps       ncg     rms          rms(c)
...
DAV:  19    -0.640856660029E+03   -0.13256E-01   -0.92818E-02  1608   0.882E-01    0.358E+00
DAV:  20    -0.640849688562E+03    0.69715E-02   -0.33017E-02  1528   0.544E-01    0.741E-01
DAV:  21    -0.640857139294E+03   -0.74507E-02   -0.69721E-03  1504   0.299E-01    0.754E-01
DAV:  22    -0.640858196404E+03   -0.10571E-02   -0.25053E-03  1400   0.211E-01    0.367E-01
DAV:  23    -0.640858550805E+03   -0.35440E-03   -0.93040E-04   912   0.144E-01    0.176E-01
DAV:  24    -0.640858680023E+03   -0.12922E-03   -0.35755E-04   648   0.924E-02
   1 F= -.64085868E+03 E0= -.64085217E+03  d E =-.130209E-01  mag=    17.0000

  free  energy   TOTEN  =      -640.85868002 eV
  energy  without entropy=     -640.84565908  energy(sigma->0) =     -640.85216955

 spin component 1
 k-point     1 :       0.2300   -0.2300    0.2920
  band No.  band energies     occupation
    231      -0.6787      1.00000
    232      -0.3927      1.00000
    233      -0.3904      1.00000
    234      -0.3670      0.99962
    235      -0.3352      0.86790
    236      -0.3287      0.74355
    237      -0.3154      0.38893
    238       3.4969      0.00000
    239       3.5730      0.00000
    240       3.6112      0.00000
    241       3.7327      0.00000
    242       3.7593      0.00000
 spin component 2
 k-point     1 :       0.2300   -0.2300    0.2920
  band No.  band energies     occupation
    214      -1.1959      1.00000
    215      -1.1418      1.00000
    216      -1.1227      1.00000
    217      -1.1004      1.00000
    218      -1.0749      1.00000
    219      -1.0548      1.00000
    220       4.2486      0.00000
    221       4.3518      0.00000
    222       4.4213      0.00000
    223       4.4690      0.00000
    224       4.5389      0.00000
    225       4.5465      0.00000
```

This single point took 5 min of wall time on 16 CPU cores. Its potentials at the atoms were these, and are compared with those of the old charge's relaxed cell. Its atoms are B 1 to 12, O 13 to 48, K 49 to 65 and Cr 66 to 71.

```
       1 -33.3184       2 -33.2284       3 -33.2275       4 -33.3234       5 -33.2788
       6 -33.2771       7 -33.3013       8 -33.3278       9 -33.1985      10 -33.2539
      11 -33.3185      12 -33.2199      13 -77.6894      14 -77.6934      15 -77.6434
      16 -77.6351      17 -77.6931      18 -77.6293      19 -77.6167      20 -77.6280
      21 -77.6897      22 -77.8565      23 -77.6934      24 -77.6397      25 -77.6802
      26 -77.5881      27 -77.8441      28 -77.6379      29 -77.6153      30 -77.6061
      31 -77.6578      32 -77.7507      33 -77.6927      34 -77.8382      35 -77.6588
      36 -77.7468      37 -77.7036      38 -77.7084      39 -77.7343      40 -77.6741
      41 -77.7507      42 -77.5380      43 -77.6194      44 -77.7191      45 -77.7711
      46 -77.7202      47 -77.7013      48 -77.8269      49 -15.1334      50 -15.2782
      51 -15.1987      52 -15.7698      53 -15.3432      54 -15.6725      55 -15.4592
      56 -15.3632      57 -15.1433      58 -15.7956      59 -15.4548      60 -15.7800
      61 -15.3590      62 -15.2907      63 -15.3142      64 -15.0727      65 -15.6383
      66-160.7845      67-160.5997      68-161.1595      69-160.6172      70-160.9307
      71-160.6178
```

Here p = 0.610, and C = 0.341 V with a scatter of 0.154 V, so the correction is 0.312 − 0.7745 × (−0.390)² + 0.7745 × (0.610)² − (0.610)(0.341) − (+1)(0.010) = +0.264 eV. Charge 0 then relaxes by (−640.8522 + (0.264)) − (−641.1400 + (0.000)) = 0.55 eV. At these atoms the hole is spread widely enough to count as a band's, so the defect's own relaxation energy may be larger than this.

At charge −1, with the atoms of charge 0, VASP ended with these iterations and levels, in eV.

```
       N       E                     dE             d eps       ncg     rms          rms(c)
...
DAV:  13    -0.640558961040E+03   -0.22843E-01   -0.94835E-02  1688   0.125E+00    0.683E-01
DAV:  14    -0.640567819936E+03   -0.88589E-02   -0.14136E-02  1472   0.364E-01    0.392E-01
DAV:  15    -0.640569421128E+03   -0.16012E-02   -0.58917E-03  1488   0.248E-01    0.227E-01
DAV:  16    -0.640570282828E+03   -0.86170E-03   -0.30198E-03  1208   0.153E-01    0.117E-01
DAV:  17    -0.640570538995E+03   -0.25617E-03   -0.28434E-04   664   0.920E-02    0.669E-02
DAV:  18    -0.640570632093E+03   -0.93098E-04   -0.31450E-04   672   0.872E-02
   1 F= -.64057063E+03 E0= -.64057063E+03  d E =-.112300E-27  mag=    18.0000

  free  energy   TOTEN  =      -640.57063209 eV
  energy  without entropy=     -640.57063209  energy(sigma->0) =     -640.57063209

 spin component 1
 k-point     1 :       0.2300   -0.2300    0.2920
  band No.  band energies     occupation
    232      -0.4032      1.00000
    233      -0.3825      1.00000
    234      -0.3561      1.00000
    235       0.2951      1.00000
    236       0.4721      1.00000
    237       0.9213      1.00000
    238       3.8576      0.00000
    239       3.8972      0.00000
    240       3.9132      0.00000
    241       3.9218      0.00000
    242       3.9566      0.00000
    243       4.0230      0.00000
 spin component 2
 k-point     1 :       0.2300   -0.2300    0.2920
  band No.  band energies     occupation
    214      -1.1255      1.00000
    215      -1.0663      1.00000
    216      -0.9513      1.00000
    217      -0.9208      1.00000
    218      -0.5566      1.00000
    219      -0.4834      1.00000
    220       4.6023      0.00000
    221       4.6582      0.00000
    222       4.7095      0.00000
    223       4.7384      0.00000
    224       4.7877      0.00000
    225       4.8099      0.00000
```

This single point took 3 min of wall time on 16 CPU cores. Its potentials at the atoms were these, and are compared with those of the old charge's relaxed cell. Its atoms are B 1 to 12, O 13 to 48, K 49 to 65 and Cr 66 to 71.

```
       1 -33.1104       2 -33.3267       3 -33.2488       4 -32.9954       5 -33.3717
       6 -33.4544       7 -33.3826       8 -33.3536       9 -33.4049      10 -32.8495
      11 -32.8042      12 -33.2611      13 -77.6832      14 -77.1984      15 -77.7920
      16 -77.8038      17 -77.8006      18 -77.6808      19 -77.5337      20 -77.6907
      21 -77.7146      22 -77.0629      23 -77.7339      24 -77.5592      25 -77.7826
      26 -77.6365      27 -77.2246      28 -77.5091      29 -77.7769      30 -77.6739
      31 -77.6875      32 -77.5699      33 -77.7665      34 -77.7379      35 -76.9813
      36 -77.7244      37 -76.8633      38 -77.8407      39 -77.6983      40 -77.7890
      41 -77.6266      42 -77.7050      43 -77.5609      44 -77.7346      45 -77.5289
      46 -77.6542      47 -77.6738      48 -76.9470      49 -15.3235      50 -15.2281
      51 -15.5004      52 -15.8247      53 -15.4903      54 -15.9468      55 -15.3454
      56 -15.5731      57 -15.2212      58 -15.8254      59 -15.5198      60 -15.8896
      61 -15.2440      62 -15.3886      63 -15.4964      64 -15.2451      65 -15.8082
      66-160.5308      67-160.4228      68-159.1531      69-160.4667      70-160.4224
      71-160.3949
```

Here p = 0.000, and C = −0.040 V with a scatter of 0.070 V, so the correction is 0.000 − 0.7745 × (0.000)² + 0.7745 × (−1.000)² − (−1.000)(−0.040) − (−1)(0.000) = +0.734 eV. Charge −1 then relaxes by (−640.5706 + (0.734)) − (−641.1411 + (0.312)) = 0.99 eV.

The level is the difference of the two formation energies, 3.87 − (3.37) = 0.50 eV above the valence band. At charge 0 the hole is on a host Cr 3.4 Å away. A carrier spread out at the other charge's atoms, so the marked energies may be only bounds, with no band shape.

| The carrier comes from or goes to the | Zero-phonon line (eV) | Absorption (eV) | Emission (eV) | Width at 300 K (eV) |
|---|---|---|---|---|
| conduction band | 4.23 − 0.50 = 3.73 | 3.73 + 0.55 = 4.28 ± 0.11 or more | 3.73 − 0.99 = 2.74 ± 0.08 |  |
| valence band | 0.50 | 0.50 + 0.99 = 1.49 ± 0.08 | 0.50 − 0.55 = −0.05 ± 0.11 or less (so no light) |  |

### The K vacancy (+1/0)

Among the native defects, the two relaxed states gave these values.

| State | E_defect − E_perfect (eV) | Far atoms' constant (V) | E_corr (eV) | E_f against the pure elements, at E_F = 0 (eV) |
|---|---|---|---|---|
| K vacancy at +1 | 8.995 | 0.156 | 0.146 | 3.24 |
| K vacancy at 0 | 9.079 | 0.000 | 0.000 | 3.37 |

At charge +1, with the atoms of charge 0, VASP ended with these iterations and levels, in eV.

```
       N       E                     dE             d eps       ncg     rms          rms(c)
...
DAV:  20    -0.640894414338E+03   -0.27699E-02   -0.26083E-02  1280   0.425E-01    0.644E-01
DAV:  21    -0.640897515491E+03   -0.31012E-02   -0.36448E-03  1360   0.220E-01    0.444E-01
DAV:  22    -0.640898257981E+03   -0.74249E-03   -0.10618E-03   992   0.160E-01    0.217E-01
DAV:  23    -0.640898759779E+03   -0.50180E-03   -0.10268E-03  1032   0.123E-01    0.188E-01
DAV:  24    -0.640898903959E+03   -0.14418E-03   -0.32342E-04   648   0.851E-02    0.391E-01
DAV:  25    -0.640898801465E+03    0.10249E-03   -0.31010E-04   632   0.814E-02
   1 F= -.64089880E+03 E0= -.64089329E+03  d E =-.110155E-01  mag=    16.0000

  free  energy   TOTEN  =      -640.89880146 eV
  energy  without entropy=     -640.88778599  energy(sigma->0) =     -640.89329373

 spin component 1
 k-point     1 :       0.2300   -0.2300    0.2920
  band No.  band energies     occupation
    230      -0.7163      1.00000
    231      -0.6798      1.00000
    232      -0.4183      1.00000
    233      -0.3999      1.00000
    234      -0.3740      0.99992
    235      -0.3239      0.58762
    236      -0.3176      0.41246
    237       0.6478      0.00000
    238       2.9301      0.00000
    239       3.2475      0.00000
    240       3.4502      0.00000
    241       3.4758      0.00000
 spin component 2
 k-point     1 :       0.2300   -0.2300    0.2920
  band No.  band energies     occupation
    214      -1.2578      1.00000
    215      -1.2016      1.00000
    216      -1.1871      1.00000
    217      -1.1673      1.00000
    218      -1.1348      1.00000
    219      -1.1126      1.00000
    220       2.3771      0.00000
    221       3.3524      0.00000
    222       3.4613      0.00000
    223       4.1846      0.00000
    224       4.2128      0.00000
    225       4.2453      0.00000
```

This single point took 5 min of wall time on 16 CPU cores. Its potentials at the atoms were these, and are compared with those of the old charge's relaxed cell. Its atoms are B 1 to 12, O 13 to 48, K 49 to 65 and Cr 66 to 71.

```
       1 -33.4332       2 -33.2436       3 -33.1888       4 -33.3759       5 -33.2579
       6 -33.3217       7 -33.3292       8 -33.3112       9 -33.3065      10 -33.4399
      11 -33.3721      12 -33.2137      13 -77.7340      14 -77.8949      15 -77.8461
      16 -77.6985      17 -77.7040      18 -77.7391      19 -77.6401      20 -77.5953
      21 -77.6841      22 -78.2342      23 -77.7336      24 -77.6595      25 -77.8006
      26 -77.6019      27 -78.2933      28 -77.7288      29 -77.7093      30 -77.5581
      31 -77.6896      32 -77.6868      33 -77.8061      34 -77.8755      35 -77.8736
      36 -77.7837      37 -78.1772      38 -77.7532      39 -77.7601      40 -77.7512
      41 -77.6927      42 -77.6444      43 -77.5295      44 -77.7033      45 -77.6950
      46 -77.8799      47 -77.6705      48 -78.0176      49 -15.0919      50 -15.2004
      51 -15.2776      52 -15.6542      53 -15.2614      54 -15.6276      55 -15.3643
      56 -15.3631      57 -15.1895      58 -15.7713      59 -15.3967      60 -15.6760
      61 -15.2351      62 -15.2913      63 -15.2317      64 -15.0474      65 -15.5318
      66-161.1716      67-160.6363      68-162.6544      69-160.8840      70-161.1416
      71-160.5679
```

Here p = 0.000, and C = 0.319 V with a scatter of 0.278 V, so the correction is 0.000 − 0.7745 × (0.000)² + 0.7745 × (1.000)² − (1.000)(0.319) − (+1)(0.000) = +0.456 eV. Charge +1 then relaxes by (−640.8933 + (0.456)) − (−641.2241 + (0.146)) = 0.64 eV. At these atoms the hole is spread widely enough to count as a band's, so the defect's own relaxation energy may be larger than this.

At charge 0, with the atoms of charge +1, VASP ended with these iterations and levels, in eV.

```
       N       E                     dE             d eps       ncg     rms          rms(c)
...
DAV:  19    -0.640760043656E+03   -0.28360E-01   -0.99620E-02  1240   0.539E-01    0.403E+00
DAV:  20    -0.640754902304E+03    0.51414E-02   -0.45964E-02  1280   0.415E-01    0.144E+00
DAV:  21    -0.640765661893E+03   -0.10760E-01   -0.16634E-02  1168   0.302E-01    0.149E+00
DAV:  22    -0.640764666100E+03    0.99579E-03   -0.74164E-03  1040   0.161E-01    0.773E-01
DAV:  23    -0.640765778755E+03   -0.11127E-02   -0.30314E-03   992   0.143E-01    0.459E-01
DAV:  24    -0.640765808571E+03   -0.29815E-04   -0.78187E-04   816   0.868E-02
   1 F= -.64076581E+03 E0= -.64076050E+03  d E =-.106113E-01  mag=    17.0000

  free  energy   TOTEN  =      -640.76580857 eV
  energy  without entropy=     -640.75519725  energy(sigma->0) =     -640.76050291

 spin component 1
 k-point     1 :       0.2300   -0.2300    0.2920
  band No.  band energies     occupation
    231      -0.5899      1.00000
    232      -0.4523      1.00000
    233      -0.3855      1.00000
    234      -0.3817      1.00000
    235      -0.2914      1.00000
    236       0.4811      0.63704
    237       0.4910      0.36296
    238       3.8366      0.00000
    239       3.8527      0.00000
    240       3.9056      0.00000
    241       3.9146      0.00000
    242       3.9750      0.00000
 spin component 2
 k-point     1 :       0.2300   -0.2300    0.2920
  band No.  band energies     occupation
    214      -1.1327      1.00000
    215      -1.0922      1.00000
    216      -1.0525      1.00000
    217      -1.0200      1.00000
    218      -1.0114      1.00000
    219      -0.9919      1.00000
    220       4.1720      0.00000
    221       4.3638      0.00000
    222       4.4443      0.00000
    223       4.5339      0.00000
    224       4.5884      0.00000
    225       4.6578      0.00000
```

This single point took 8 min of wall time on 16 CPU cores. Its potentials at the atoms were these, and are compared with those of the old charge's relaxed cell. Its atoms are B 1 to 12, O 13 to 48, K 49 to 65 and Cr 66 to 71.

```
       1 -33.3441       2 -33.1793       3 -33.1386       4 -33.3522       5 -33.3577
       6 -33.2930       7 -33.2308       8 -33.3172       9 -33.2505      10 -33.2231
      11 -33.2438      12 -33.1503      13 -77.5743      14 -77.6297      15 -77.6186
      16 -77.6730      17 -77.7739      18 -77.7020      19 -77.6677      20 -77.6056
      21 -77.6388      22 -77.8703      23 -77.6230      24 -77.4810      25 -77.6356
      26 -77.4940      27 -77.8657      28 -77.6889      29 -77.6898      30 -77.7390
      31 -77.6523      32 -77.7563      33 -77.6192      34 -77.8347      35 -77.5829
      36 -77.5968      37 -77.6150      38 -77.6746      39 -77.7264      40 -77.7169
      41 -77.7296      42 -77.5662      43 -77.4955      44 -77.7067      45 -77.7207
      46 -77.5177      47 -77.5638      48 -77.6342      49 -15.1391      50 -15.2522
      51 -15.3992      52 -15.7632      53 -15.3755      54 -15.8202      55 -15.4143
      56 -15.3672      57 -15.2967      58 -15.8468      59 -15.5229      60 -15.9556
      61 -15.1809      62 -15.3680      63 -15.4022      64 -15.1619      65 -15.6610
      66-160.3974      67-160.5441      68-161.1552      69-160.4416      70-160.9473
      71-160.4309
```

Here p = −0.610, and C = −0.343 V with a scatter of 0.435 V, so the correction is 0.146 − 0.7745 × (0.390)² + 0.7745 × (−0.610)² − (−0.610)(−0.343) − (−1)(0.156) = +0.263 eV. Charge 0 then relaxes by (−640.7605 + (0.263)) − (−641.1400 + (0.000)) = 0.64 eV.

The level is the difference of the two formation energies, 3.37 − (3.24) = 0.13 eV above the valence band. At charge +1 a hole is on a host Cr 3.6 Å away. At charge 0 the hole is on a host Cr 3.4 Å away. A sudden run had partly filled orbitals, so its energies are doubtful, and there is no band shape. A carrier spread out at the other charge's atoms, so the marked energies may be only bounds, with no band shape.

| The carrier comes from or goes to the | Zero-phonon line (eV) | Absorption (eV) | Emission (eV) | Width at 300 K (eV) |
|---|---|---|---|---|
| conduction band | 4.23 − 0.13 = 4.10 | 4.10 + 0.64 = 4.74 ± 0.28 or more | 4.10 − 0.64 = 3.46 ± 0.33 |  |
| valence band | 0.13 | 0.13 + 0.64 = 0.77 ± 0.33 | 0.13 − 0.64 = −0.51 ± 0.28 or less (so no light) |  |

### The K interstitial (+1/0)

Among the native defects, the two relaxed states gave these values.

| State | E_defect − E_perfect (eV) | Far atoms' constant (V) | E_corr (eV) | E_f against the pure elements, at E_F = 0 (eV) |
|---|---|---|---|---|
| K interstitial at +1 | −7.112 | 0.002 | 0.300 | −1.29 |
| K interstitial at 0 | −3.915 | 0.000 | 0.000 | 1.80 |

At charge +1, with the atoms of charge 0, VASP ended with these iterations and levels, in eV.

```
       N       E                     dE             d eps       ncg     rms          rms(c)
...
DAV:  13    -0.655998109507E+03   -0.17982E-01   -0.13350E-01  1616   0.125E+00    0.899E-01
DAV:  14    -0.656006935774E+03   -0.88263E-02   -0.20471E-02  1608   0.476E-01    0.419E-01
DAV:  15    -0.656007282967E+03   -0.34719E-03   -0.37907E-03  1664   0.214E-01    0.295E-01
DAV:  16    -0.656008198012E+03   -0.91505E-03   -0.40455E-03  1304   0.195E-01    0.152E-01
DAV:  17    -0.656008417596E+03   -0.21958E-03   -0.66641E-04   872   0.108E-01    0.952E-02
DAV:  18    -0.656008390894E+03    0.26702E-04   -0.20171E-04   656   0.828E-02
   1 F= -.65600839E+03 E0= -.65600839E+03  d E =-.762973E-20  mag=    18.0000

  free  energy   TOTEN  =      -656.00839089 eV
  energy  without entropy=     -656.00839089  energy(sigma->0) =     -656.00839089

 spin component 1
 k-point     1 :       0.2300   -0.2300    0.2920
  band No.  band energies     occupation
    238      -0.3199      1.00000
    239      -0.2009      1.00000
    240      -0.1083      1.00000
    241      -0.0645      1.00000
    242      -0.0024      1.00000
    243       0.0375      1.00000
    244       1.3833      0.00000
    245       2.8006      0.00000
    246       4.1119      0.00000
    247       4.1781      0.00000
    248       4.2444      0.00000
    249       4.2716      0.00000
 spin component 2
 k-point     1 :       0.2300   -0.2300    0.2920
  band No.  band energies     occupation
    220      -0.9686      1.00000
    221      -0.9243      1.00000
    222      -0.8606      1.00000
    223      -0.8246      1.00000
    224      -0.7697      1.00000
    225      -0.6945      1.00000
    226       3.1454      0.00000
    227       3.6018      0.00000
    228       3.6553      0.00000
    229       4.0559      0.00000
    230       4.4185      0.00000
    231       4.9408      0.00000
```

This single point took 4 min of wall time on 16 CPU cores. Its potentials at the atoms were these, and are compared with those of the old charge's relaxed cell. Its atoms are B 1 to 12, O 13 to 48, K 49 to 67 and Cr 68 to 73.

```
       1 -33.3192       2 -32.8884       3 -32.8878       4 -32.9316       5 -32.8586
       6 -33.2934       7 -32.9733       8 -32.8515       9 -32.9723      10 -33.1238
      11 -33.3015      12 -33.4347      13 -77.2338      14 -77.5819      15 -77.3781
      16 -78.1778      17 -77.3066      18 -78.0190      19 -77.3060      20 -78.0649
      21 -77.3768      22 -77.3723      23 -77.4395      24 -77.2516      25 -77.3735
      26 -77.2939      27 -77.5133      28 -77.4781      29 -77.4002      30 -77.2318
      31 -77.2282      32 -77.3430      33 -77.3781      34 -77.2189      35 -77.5282
      36 -77.3444      37 -77.4500      38 -77.5602      39 -77.2882      40 -77.3573
      41 -77.8468      42 -77.3098      43 -78.0994      44 -77.4208      45 -78.0870
      46 -77.5899      47 -77.2943      48 -77.5499      49 -15.1377      50 -15.0173
      51 -15.1944      52 -15.4816      53 -15.5360      54 -15.9183      55 -15.0021
      56 -15.1191      57 -15.1789      58 -15.3750      59 -15.2793      60 -15.3869
      61 -15.2466      62 -15.1123      63 -15.4535      64 -15.5330      65 -15.2032
      66 -16.2376      67 -15.9978      68-160.1366      69-160.0248      70-160.2931
      71-160.0797      72-160.0101      73-161.6512
```

Here p = 0.000, and C = 0.038 V with a scatter of 0.058 V, so the correction is 0.000 − 0.7745 × (0.000)² + 0.7745 × (1.000)² − (1.000)(0.038) − (+1)(0.000) = +0.737 eV. Charge +1 then relaxes by (−656.0084 + (0.737)) − (−657.3315 + (0.300)) = 1.76 eV.

At charge 0, with the atoms of charge +1, VASP ended with these iterations and levels, in eV.

```
       N       E                     dE             d eps       ncg     rms          rms(c)
...
DAV:  19    -0.653284852660E+03   -0.71636E-02   -0.40948E-02  1528   0.596E-01    0.157E+00
DAV:  20    -0.653287342467E+03   -0.24898E-02   -0.10737E-02  1592   0.314E-01    0.501E-01
DAV:  21    -0.653289487466E+03   -0.21450E-02   -0.47058E-03  1360   0.235E-01    0.114E+00
DAV:  22    -0.653288830002E+03    0.65746E-03   -0.34472E-03  1088   0.159E-01    0.336E-01
DAV:  23    -0.653289612253E+03   -0.78225E-03   -0.86352E-04   968   0.121E-01    0.223E-01
DAV:  24    -0.653289652843E+03   -0.40590E-04   -0.21640E-04   672   0.853E-02
   1 F= -.65328965E+03 E0= -.65328660E+03  d E =-.609686E-02  mag=    19.0000

  free  energy   TOTEN  =      -653.28965284 eV
  energy  without entropy=     -653.28355599  energy(sigma->0) =     -653.28660441

 spin component 1
 k-point     1 :       0.2300   -0.2300    0.2920
  band No.  band energies     occupation
    239       0.1129      1.00000
    240       0.1803      1.00000
    241       0.2647      1.00000
    242       0.3179      1.00000
    243       0.4375      1.00000
    244       4.0727      0.87502
    245       4.1062      0.11060
    246       4.1199      0.01437
    247       4.1769      0.00000
    248       4.2078      0.00000
    249       4.2400      0.00000
    250       4.3079      0.00000
 spin component 2
 k-point     1 :       0.2300   -0.2300    0.2920
  band No.  band energies     occupation
    220      -0.9720      1.00000
    221      -0.9167      1.00000
    222      -0.8800      1.00000
    223      -0.8578      1.00000
    224      -0.7917      1.00000
    225      -0.7562      1.00000
    226       4.9181      0.00000
    227       5.0389      0.00000
    228       5.0699      0.00000
    229       5.1352      0.00000
    230       5.1844      0.00000
    231       5.2644      0.00000
```

This single point took 4 min of wall time on 16 CPU cores. Its potentials at the atoms were these, and are compared with those of the old charge's relaxed cell. Its atoms are B 1 to 12, O 13 to 48, K 49 to 67 and Cr 68 to 73.

```
       1 -32.9558       2 -33.0414       3 -33.0004       4 -33.0088       5 -33.1422
       6 -33.1734       7 -33.0658       8 -32.8959       9 -33.0836      10 -33.1562
      11 -32.8913      12 -33.0192      13 -77.3654      14 -77.4696      15 -77.5102
      16 -77.5023      17 -77.5707      18 -77.2715      19 -77.4377      20 -77.2523
      21 -77.5151      22 -77.3302      23 -77.5566      24 -77.3008      25 -77.5117
      26 -77.3838      27 -77.2480      28 -77.6587      29 -77.4621      30 -77.5001
      31 -77.1704      32 -77.4731      33 -77.3722      34 -77.3284      35 -77.2435
      36 -77.4515      37 -77.3621      38 -77.6340      39 -77.5187      40 -77.4603
      41 -77.4663      42 -77.3160      43 -77.3277      44 -77.4158      45 -77.3132
      46 -77.4992      47 -77.3516      48 -77.2086      49 -15.2953      50 -15.2709
      51 -15.3956      52 -15.7662      53 -15.4713      54 -15.7402      55 -15.1636
      56 -15.1570      57 -15.2236      58 -15.6229      59 -15.4717      60 -15.5761
      61 -15.3967      62 -15.3878      63 -15.4681      64 -15.6519      65 -15.0758
      66 -16.3189      67 -15.7629      68-160.0983      69-160.0409      70-159.1154
      71-159.3936      72-159.6804      73-159.1504
```

Here p = −0.610, and C = −0.218 V with a scatter of 0.079 V, so the correction is 0.300 − 0.7745 × (0.390)² + 0.7745 × (−0.610)² − (−0.610)(−0.218) − (−1)(0.002) = +0.339 eV. Charge 0 then relaxes by (−653.2866 + (0.339)) − (−654.1337 + (0.000)) = 1.19 eV. At these atoms the electron is spread widely enough to count as a band's, so the defect's own relaxation energy may be larger than this.

The level is the difference of the two formation energies, 1.80 − (−1.29) = 3.09 eV above the valence band. A carrier spread out at the other charge's atoms, so the marked energies may be only bounds, with no band shape.

| The carrier comes from or goes to the | Zero-phonon line (eV) | Absorption (eV) | Emission (eV) | Width at 300 K (eV) |
|---|---|---|---|---|
| conduction band | 4.23 − 3.09 = 1.14 | 1.14 + 1.76 = 2.90 ± 0.06 | 1.14 − 1.19 = −0.04 ± 0.10 or less (so no light) |  |
| valence band | 3.09 | 3.09 + 1.19 = 4.27 ± 0.10 or more | 3.09 − 1.76 = 1.33 ± 0.06 |  |

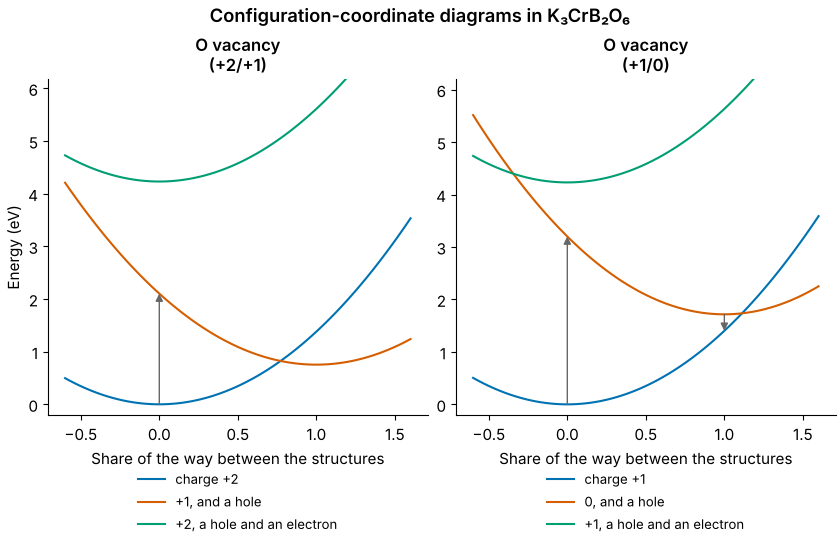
For two transitions that have a band shape, each charge state's energy along the straight line between the two relaxed structures, drawn as a parabola through its two calculated points. The arrow up is absorption of an electron from the valence band into the defect, and any arrow down is emission as a hole is caught. The green curve is the blue one raised by the gap.

### Limits

Only two points fix each parabola, so a large change of structure is described roughly. No transition's strength was calculated, nor the rate at which it would pass without light, so these are where bands would lie and not how bright they would be. An absorption above the gap would be hidden by the crystal's own. The error bars leave out the cell's size and the functional.
